# Simulated properties of V2CrGeF20, polymorph S492 (part 2 of 2)

The nominal charges in V2CrGeF20 are V +5, Cr +6, Ge +4 and F -1. A structure search gave the polymorphs and their orderings their names. “The learned potential” is the interatomic potential of that search. PET-MAD and PET-OMat are open learned potentials, and are named wherever they're used. These logs supplement a report on the compound, whose other calculations supply the inputs that aren't derived here.

S492, an ordered state, as relaxed in r²SCAN+rVV10 with no U, in fractional coordinates:
P-1; a 4.806, b 5.219, c 11.708, α 99.2, β 90.9, γ 90.8
V 2i 0.022 0.326 0.210
Cr 1f 0.500 0.000 0.500
Ge 1d 0.500 0.000 0.000
F 2i 0.703 0.099 0.138
F 2i 0.800 0.800 0.939
F 2i 0.632 0.261 0.945
F 2i 0.654 0.728 0.538
F 2i 0.798 0.181 0.543
F 2i 0.629 0.923 0.362
F 2i 0.127 0.454 0.865
F 2i 0.160 0.588 0.667
F 2i 0.870 0.967 0.754
F 2i 0.682 0.503 0.748
V has 6 F at 1.69–2.01 Å; Cr has 6 F at 1.72–1.73 Å; Ge has 6 F at 1.71–1.87 Å.
By those neighbours, no two V share an anion; no two Cr share an anion; no two Ge share an anion. All the bonds between cations and anions together form isolated groups and chains.

A calculation below may use another cell or other axes, or relax the structure again.

## Optical transitions of the defects in polymorph S492 of V₂CrGeF₂₀

Light moves an electron faster than the atoms can follow. So a defect absorbs at its level's distance from a band plus the energy by which its new charge then relaxes, and emits at that distance less the relaxation of its old one. Each of those relaxation energies needs one charge calculated with the atoms where the other charge had left them.

The supercell of 96 atoms, the settings of VASP's r²SCAN+rVV10, the formation energy and the crystal's chemical potentials are those of the native point defects. There the perfect cell's energy was −699.3917 eV, and HSE06's band edges gave E_v = −3.879 eV and a gap of 2.51 eV.

In such a cell the atoms screen the old charge q′, and only the electrons screen the new one, q. A unit charge's images cost 0.7195 eV with the electronic permittivity (as DFT gave it for the dielectric response, with principal values of 2.64, 2.72 and 2.76) and 0.3221 eV with the static one, so the relaxed atoms hold a charge p = −q′(1 − 0.3221/0.7195). After Gake, Kumagai, Freysoldt and Oba, the correction is then the old charge's own, less 0.7195(q′ + p)², plus 0.7195(q + p)², less (q + p)C + (q − q′)C′. C is the constant by which the sudden change of potential at the far atoms differs from a point charge's, and C′ is the old charge's such constant, from its table. That point charge is put on the atom with the largest share of the orbital, if that is over a quarter, and otherwise on the defect. A transition's error bar has those two constants' scatter and the two states' change with k. Levels in the gap were taken with common defects first. The list needn't be complete, and some of its defects may be rare.

### The Cr-on-Ge antisite (+2/+1)

Among the native defects, the two relaxed states gave these values.

| State | E_defect − E_perfect (eV) | Far atoms' constant (V) | E_corr (eV) | E_f against the pure elements, at E_F = 0 (eV) |
|---|---|---|---|---|
| Cr-on-Ge antisite at +2 | 2.212 | 0.026 | 1.236 | −3.56 |
| Cr-on-Ge antisite at +1 | −0.355 | −0.009 | 0.331 | −3.16 |

At charge +2, with the atoms of charge +1, VASP ended with these iterations and levels, in eV.

```
       N       E                     dE             d eps       ncg     rms          rms(c)
DAV:   1    -0.696685879998E+03   -0.69669E+03   -0.25340E-02   664   0.166E-01    0.276E+00
DAV:   2    -0.696681461012E+03    0.44190E-02   -0.25089E-03   464   0.133E-01    0.183E+00
DAV:   3    -0.696680561997E+03    0.89901E-03   -0.13221E-03   432   0.873E-02
   1 F= -.69668056E+03 E0= -.69667683E+03  d E =-.746553E-02

  free  energy   TOTEN  =      -696.68056200 eV
  energy  without entropy=     -696.67309647  energy(sigma->0) =     -696.67682923

 k-point     1 :       0.1880    0.1870   -0.2920
  band No.  band energies     occupation
    359      -3.1159      2.00000
    360      -3.0824      2.00000
    361      -3.0742      2.00000
    362      -3.0611      2.00000
    363      -3.0423      1.99995
    364      -3.0058      1.86319
    365      -2.9637      0.13686
    366      -2.5692      0.00000
    367      -2.5364      0.00000
    368      -1.0397      0.00000
    369      -1.0253      0.00000
    370      -1.0082      0.00000
```

This single point took 29 min of wall time on 16 CPU cores. Its potentials at the atoms were these, and are compared with those of the old charge's relaxed cell. Its atoms are F 1 to 80, V 81 to 88, Cr 89 to 93 and Ge 94 to 96.

```
       1 -83.9996       2 -85.8777       3 -85.8753       4 -84.0606       5 -82.9692
       6 -86.2968       7 -84.1951       8 -84.0486       9 -84.0623      10 -84.1563
      11 -84.1831      12 -84.0745      13 -84.5370      14 -84.0635      15 -84.8464
      16 -84.5312      17 -84.3971      18 -83.9060      19 -84.9856      20 -84.6025
      21 -85.9072      22 -83.9862      23 -84.0439      24 -85.8182      25 -86.2013
      26 -82.9744      27 -84.0301      28 -84.1288      29 -84.1466      30 -84.0179
      31 -84.0517      32 -84.1741      33 -84.0744      34 -84.5489      35 -84.5406
      36 -84.8411      37 -83.9308      38 -84.3762      39 -84.6324      40 -84.9652
      41 -84.2859      42 -84.3162      43 -84.0284      44 -84.0451      45 -82.9655
      46 -82.9776      47 -84.1057      48 -84.1091      49 -84.0826      50 -84.1002
      51 -84.1136      52 -84.1288      53 -84.4631      54 -84.4643      55 -85.1431
      56 -85.1320      57 -83.9121      58 -83.8875      59 -84.5800      60 -84.5606
      61 -84.0163      62 -83.9695      63 -84.4488      64 -84.4411      65 -83.0198
      66 -83.0211      67 -84.0926      68 -84.1110      69 -84.1076      70 -84.1084
      71 -84.1096      72 -84.1324      73 -84.0108      74 -84.0155      75 -84.5452
      76 -84.5228      77 -84.3955      78 -84.4222      79 -85.2304      80 -85.1844
      81 -61.6505      82 -62.0102      83 -62.0096      84 -61.6536      85 -61.6559
      86 -61.6652      87 -61.9952      88 -61.9956      89-166.5671      90-166.6908
      91-167.9588      92-166.6296      93-166.6338      94 -40.9614      95 -41.0730
      96 -41.0805
```

Here p = −0.552, and C = 0.106 V with a scatter of 0.110 V, so the correction is 0.331 − 0.7195 × (0.448)² + 0.7195 × (1.448)² − (1.448)(0.106) − (+1)(−0.009) = +1.551 eV. Charge +2 then relaxes by (−696.6768 + (1.551)) − (−697.1796 + (1.236)) = 0.82 eV.

At charge +1, with the atoms of charge +2, VASP ended with these iterations and levels, in eV.

```
       N       E                     dE             d eps       ncg     rms          rms(c)
DAV:   1    -0.699051131904E+03   -0.69905E+03   -0.88700E-02  1556   0.406E-01    0.186E+00
DAV:   2    -0.699051859266E+03   -0.72736E-03   -0.12140E-02   896   0.149E-01    0.135E+00
DAV:   3    -0.699051882337E+03   -0.23072E-04   -0.31596E-03   880   0.982E-02
   1 F= -.69905188E+03 E0= -.69904917E+03  d E =-.543419E-02  mag=     1.0000

  free  energy   TOTEN  =      -699.05188234 eV
  energy  without entropy=     -699.04644815  energy(sigma->0) =     -699.04916524

 spin component 1
 k-point     1 :       0.1880    0.1870   -0.2920
  band No.  band energies     occupation
    360      -2.9324      1.00000
    361      -2.9001      1.00000
    362      -2.8648      1.00000
    363      -2.7546      1.00000
    364      -2.7279      1.00000
    365      -1.3555      0.88968
    366      -1.3205      0.10597
    367      -1.3010      0.00435
    368      -1.2601      0.00000
    369      -1.2520      0.00000
    370      -1.2381      0.00000
    371      -1.2288      0.00000
 spin component 2
 k-point     1 :       0.1880    0.1870   -0.2920
  band No.  band energies     occupation
    359      -2.9758      1.00000
    360      -2.9345      1.00000
    361      -2.8989      1.00000
    362      -2.8678      1.00000
    363      -2.7556      1.00000
    364      -2.7302      1.00000
    365      -1.2657      0.00000
    366      -1.2298      0.00000
    367      -1.2190      0.00000
    368      -1.1950      0.00000
    369      -1.1807      0.00000
    370      -1.1618      0.00000
```

This single point took 31 min of wall time on 16 CPU cores. Its potentials at the atoms were these, and are compared with those of the old charge's relaxed cell. Its atoms are F 1 to 80, V 81 to 88, Cr 89 to 93 and Ge 94 to 96.

```
       1 -84.1041       2 -83.7610       3 -83.7517       4 -84.0555       5 -82.5275
       6 -84.0366       7 -84.3455       8 -84.3889       9 -84.3706      10 -84.3568
      11 -84.2728      12 -84.3935      13 -84.4146      14 -84.0913      15 -84.7644
      16 -84.8093      17 -84.1949      18 -84.1420      19 -84.6961      20 -84.8110
      21 -83.6856      22 -84.0581      23 -84.0669      24 -83.7955      25 -84.0368
      26 -82.5209      27 -84.3674      28 -84.3448      29 -84.3522      30 -84.3612
      31 -84.3590      32 -84.3470      33 -84.0508      34 -84.5083      35 -84.7912
      36 -84.7837      37 -84.1295      38 -84.2035      39 -84.8267      40 -84.6926
      41 -84.3320      42 -84.3079      43 -84.1342      44 -84.1510      45 -82.7684
      46 -82.7578      47 -84.3921      48 -84.3919      49 -84.3569      50 -84.3113
      51 -84.3715      52 -84.4099      53 -84.4168      54 -84.4324      55 -85.3203
      56 -85.2893      57 -84.0570      58 -84.0995      59 -84.7272      60 -84.7339
      61 -84.1334      62 -84.1706      63 -84.1972      64 -84.2048      65 -82.8772
      66 -82.8895      67 -84.3619      68 -84.3394      69 -84.4304      70 -84.4004
      71 -84.3610      72 -84.3593      73 -84.1433      74 -84.0671      75 -84.7801
      76 -84.7643      77 -84.3725      78 -84.3998      79 -85.3654      80 -85.4237
      81 -61.7960      82 -61.8401      83 -61.8391      84 -61.8049      85 -61.8073
      86 -61.7731      87 -61.9026      88 -61.8553      89-166.9233      90-166.8339
      91-165.2067      92-166.8359      93-166.7874      94 -40.8317      95 -41.0765
      96 -41.0687
```

Here p = −1.105, and C = −0.116 V with a scatter of 0.099 V, so the correction is 1.236 − 0.7195 × (0.895)² + 0.7195 × (−0.105)² − (−0.105)(−0.116) − (−1)(0.026) = +0.681 eV. Charge +1 then relaxes by (−699.0492 + (0.681)) − (−699.7468 + (0.331)) = 1.05 eV.

The level is the difference of the two formation energies, −3.16 − (−3.56) = 0.41 eV above the valence band. Between the two relaxed structures the atoms move by ΔQ = √(Σ m Δr²) = 3.49 amu^½ Å, and the furthest by 0.19 Å. ΔQ counts only the supercell's atoms, so the frequency takes the relaxation energies E′ before any correction, 0.503 eV at charge +2 and 0.698 eV at +1. Taking that one coordinate as harmonic, ħω = ħ√(2E′)/ΔQ is then 18.6 and 21.9 meV. The Huang–Rhys factors, the corrected energies over those, are 43.9 and 47.8. An emission band's width is √(8 ln 2) S_g ħω_g √(coth(ħω_e/2kT)/S_e), where g is the state that it ends in and e the one that it starts from.

| The carrier comes from or goes to the | Zero-phonon line (eV) | Absorption (eV) | Emission (eV) | Width at 300 K (eV) |
|---|---|---|---|---|
| conduction band | 2.51 − 0.41 = 2.11 | 2.11 + 0.82 = 2.92 ± 0.21 | 2.11 − 1.05 = 1.06 ± 0.25 | 0.63 |
| valence band | 0.41 | 0.41 + 1.05 = 1.45 ± 0.25 | 0.41 − 0.82 = −0.41 ± 0.21 (so no light) |  |

### The Ge-on-V antisite (0/−1)

Among the native defects, the two relaxed states gave these values.

| State | E_defect − E_perfect (eV) | Far atoms' constant (V) | E_corr (eV) | E_f against the pure elements, at E_F = 0 (eV) |
|---|---|---|---|---|
| Ge-on-V antisite at 0 | 5.519 | 0.000 | 0.000 | 5.49 |
| Ge-on-V antisite at −1 | 3.063 | −0.069 | 0.253 | 7.17 |

At charge 0, with the atoms of charge −1, VASP ended with these iterations and levels, in eV.

```
       N       E                     dE             d eps       ncg     rms          rms(c)
DAV:   1    -0.693602222327E+03   -0.69360E+03   -0.24896E-02  1432   0.242E-01    0.662E-01
DAV:   2    -0.693602014275E+03    0.20805E-03   -0.10019E-03   840   0.118E-01    0.608E-01
DAV:   3    -0.693601806645E+03    0.20763E-03   -0.37351E-04   768   0.699E-02
   1 F= -.69360181E+03 E0= -.69359863E+03  d E =-.635115E-02  mag=     1.0000

  free  energy   TOTEN  =      -693.60180664 eV
  energy  without entropy=     -693.59545550  energy(sigma->0) =     -693.59863107

 spin component 1
 k-point     1 :       0.1880    0.1870   -0.2920
  band No.  band energies     occupation
    352      -3.2584      1.00000
    353      -3.2486      1.00000
    354      -3.2278      1.00000
    355      -3.2039      1.00000
    356      -3.1852      1.00000
    357      -3.1454      1.00000
    358      -1.3980      0.00000
    359      -1.3702      0.00000
    360      -1.3466      0.00000
    361      -1.3368      0.00000
    362      -1.3084      0.00000
    363      -1.2998      0.00000
 spin component 2
 k-point     1 :       0.1880    0.1870   -0.2920
  band No.  band energies     occupation
    351      -3.1474      1.00000
    352      -3.1423      1.00000
    353      -3.1149      1.00000
    354      -3.0909      0.99999
    355      -3.0645      0.99201
    356      -3.0465      0.87215
    357      -3.0149      0.13585
    358      -1.3972      0.00000
    359      -1.3701      0.00000
    360      -1.3470      0.00000
    361      -1.3375      0.00000
    362      -1.3083      0.00000
```

This single point took 40 min of wall time on 16 CPU cores. Its potentials at the atoms were these, and are compared with those of the old charge's relaxed cell. Its atoms are F 1 to 80, V 81 to 87, Cr 88 to 91 and Ge 92 to 96.

```
       1 -84.1950       2 -84.1820       3 -84.1993       4 -84.3239       5 -83.1014
       6 -83.2282       7 -84.3813       8 -84.4190       9 -84.3421      10 -84.5367
      11 -84.5772      12 -84.3650      13 -84.2142      14 -84.2682      15 -84.6817
      16 -84.7239      17 -83.9883      18 -84.1687      19 -84.7291      20 -84.8932
      21 -84.3275      22 -84.1430      23 -84.2465      24 -84.2840      25 -83.1029
      26 -83.2715      27 -84.4777      28 -84.6567      29 -84.4184      30 -84.5904
      31 -84.5567      32 -84.4066      33 -84.2507      34 -84.2886      35 -84.7028
      36 -84.8241      37 -84.0146      38 -83.6204      39 -84.6557      40 -83.3936
      41 -84.2884      42 -84.0705      43 -84.3318      44 -84.3431      45 -83.0836
      46 -83.1677      47 -84.5741      48 -84.5349      49 -84.5708      50 -84.5032
      51 -84.5957      52 -84.3634      53 -84.1408      54 -83.7314      55 -84.5532
      56 -83.5882      57 -84.0759      58 -84.1416      59 -84.8166      60 -84.9341
      61 -84.1938      62 -84.1603      63 -84.2732      64 -84.2250      65 -83.0632
      66 -83.1253      67 -84.4168      68 -84.4501      69 -84.4627      70 -84.3853
      71 -84.6454      72 -84.4300      73 -84.1449      74 -84.2961      75 -84.6756
      76 -84.7829      77 -84.0479      78 -84.1016      79 -84.7381      80 -84.7852
      81 -61.9117      82 -61.7782      83 -61.8081      84 -61.9001      85 -61.8724
      86 -61.8972      87 -61.8493      88-166.9451      89-166.9795      90-166.9813
      91-166.9907      92 -41.2153      93 -41.1233      94 -41.2442      95 -41.2151
      96 -41.1769
```

Here p = 0.552, and C = 0.155 V with a scatter of 0.068 V, so the correction is 0.253 − 0.7195 × (−0.448)² + 0.7195 × (0.552)² − (0.552)(0.155) − (+1)(−0.069) = +0.312 eV. Charge 0 then relaxes by (−693.5986 + (0.312)) − (−693.8728 + (0.000)) = 0.59 eV.

At charge −1, with the atoms of charge 0, VASP ended with these iterations and levels, in eV.

```
       N       E                     dE             d eps       ncg     rms          rms(c)
DAV:   1    -0.695883314708E+03   -0.69588E+03   -0.25521E-02   744   0.277E-01    0.643E+00
DAV:   2    -0.695874865647E+03    0.84491E-02   -0.12909E-02   488   0.226E-01    0.313E-01
DAV:   3    -0.695875559942E+03   -0.69430E-03   -0.46253E-03   456   0.180E-01
   1 F= -.69587556E+03 E0= -.69587460E+03  d E =-.191125E-02

  free  energy   TOTEN  =      -695.87555994 eV
  energy  without entropy=     -695.87364869  energy(sigma->0) =     -695.87460432

 k-point     1 :       0.1880    0.1870   -0.2920
  band No.  band energies     occupation
    352      -2.4687      2.00000
    353      -2.1903      2.00000
    354      -2.1463      2.00000
    355      -1.9700      2.00000
    356      -1.6618      2.00000
    357      -1.4821      1.97381
    358      -1.4192      0.02596
    359      -1.3986      0.00023
    360      -1.3670      0.00000
    361      -1.3550      0.00000
    362      -1.3414      0.00000
    363      -1.3220      0.00000
```

This single point took 26 min of wall time on 16 CPU cores. Its potentials at the atoms were these, and are compared with those of the old charge's relaxed cell. Its atoms are F 1 to 80, V 81 to 87, Cr 88 to 91 and Ge 92 to 96.

```
       1 -84.1541       2 -84.3019       3 -84.4044       4 -84.1584       5 -82.9207
       6 -82.7692       7 -84.4763       8 -84.5655       9 -84.4793      10 -84.5353
      11 -84.5488      12 -84.4782      13 -84.5048      14 -84.3281      15 -85.0572
      16 -84.8938      17 -84.4088      18 -84.0288      19 -85.1308      20 -84.8343
      21 -84.1306      22 -84.2193      23 -84.3227      24 -83.8737      25 -82.8720
      26 -82.3618      27 -84.5320      28 -84.5522      29 -84.4874      30 -84.5710
      31 -84.5790      32 -84.4974      33 -84.3735      34 -84.2672      35 -84.9506
      36 -84.8265      37 -84.4281      38 -82.0657      39 -85.1643      40 -81.7187
      41 -83.9667      42 -84.3045      43 -84.1846      44 -84.2107      45 -82.8470
      46 -82.6704      47 -84.5723      48 -84.5396      49 -84.5435      50 -84.5736
      51 -84.6164      52 -84.4861      53 -84.5007      54 -81.5511      55 -85.0647
      56 -81.8873      57 -84.3058      58 -84.2096      59 -85.0487      60 -84.8929
      61 -84.0853      62 -84.4275      63 -84.3068      64 -84.1810      65 -82.9033
      66 -82.9171      67 -84.5177      68 -84.5246      69 -84.5492      70 -84.4724
      71 -84.5651      72 -84.5170      73 -84.5346      74 -84.1821      75 -85.0856
      76 -84.8171      77 -84.3755      78 -84.1573      79 -85.1128      80 -84.8744
      81 -61.8203      82 -62.1350      83 -62.1424      84 -61.9182      85 -62.0293
      86 -61.8935      87 -62.1199      88-166.9679      89-166.9407      90-166.9132
      91-166.9691      92 -41.0249      93 -39.7408      94 -41.1053      95 -41.1731
      96 -41.1026
```

Here p = 0.000, and C = −0.172 V with a scatter of 0.127 V, so the correction is 0.000 − 0.7195 × (0.000)² + 0.7195 × (−1.000)² − (−1.000)(−0.172) − (−1)(0.000) = +0.547 eV. Charge −1 then relaxes by (−695.8746 + (0.547)) − (−696.3287 + (0.253)) = 0.75 eV.

The level is the difference of the two formation energies, 7.17 − (5.49) = 1.68 eV above the valence band. Between the two relaxed structures the atoms move by ΔQ = √(Σ m Δr²) = 3.33 amu^½ Å, and the furthest by 0.23 Å. ΔQ counts only the supercell's atoms, so the frequency takes the relaxation energies E′ before any correction, 0.274 eV at charge 0 and 0.454 eV at −1. Taking that one coordinate as harmonic, ħω = ħ√(2E′)/ΔQ is then 14.4 and 18.5 meV. The Huang–Rhys factors, the corrected energies over those, are 40.7 and 40.4. An emission band's width is √(8 ln 2) S_g ħω_g √(coth(ħω_e/2kT)/S_e), where g is the state that it ends in and e the one that it starts from.

| The carrier comes from or goes to the | Zero-phonon line (eV) | Absorption (eV) | Emission (eV) | Width at 300 K (eV) |
|---|---|---|---|---|
| conduction band | 2.51 − 1.68 = 0.84 | 0.84 + 0.59 = 1.42 ± 0.09 | 0.84 − 0.75 = 0.09 ± 0.13 | 0.53 |
| valence band | 1.68 | 1.68 + 0.75 = 2.42 ± 0.13 | 1.68 − 0.59 = 1.09 ± 0.09 | 0.37 |

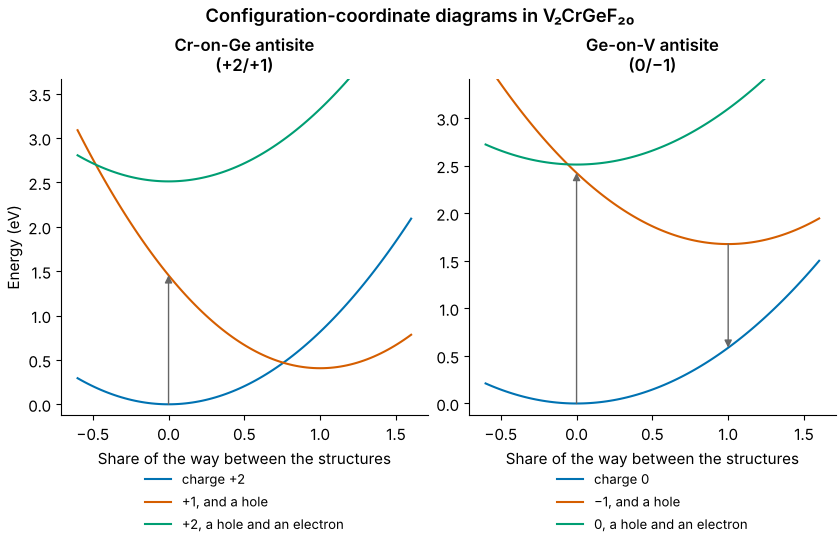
For two transitions that have a band shape, each charge state's energy along the straight line between the two relaxed structures, drawn as a parabola through its two calculated points. The arrow up is absorption of an electron from the valence band into the defect, and any arrow down is emission as a hole is caught. The green curve is the blue one raised by the gap.

### Limits

Only two points fix each parabola, so a large change of structure is described roughly. No transition's strength was calculated, nor the rate at which it would pass without light, so these are where bands would lie and not how bright they would be. An absorption above the gap would be hidden by the crystal's own. The error bars leave out the cell's size and the functional. The Cr-on-Ge antisite (+1/0) and Ge-on-V antisite (+1/0) are left out, as one of the two states has partly filled orbitals.
